# Simulated properties of LiInAgAuI6, polymorph S109

The nominal charges in LiInAgAuI6 are Li +1, In +3, Ag +1, Au +1 and I -1. A structure search gave the polymorphs and their orderings their names. “The learned potential” is the interatomic potential of that search. These logs supplement a report on the compound, whose other calculations supply the inputs that aren't derived here.

S358, an ordered state of polymorph S109, as relaxed in r²SCAN+rVV10 with no U, in fractional coordinates:
P1; a 6.200, b 7.569, c 17.910, α 79.7, β 80.8, γ 66.7
Li 0.398 0.823 0.840
Li 0.249 0.012 0.010
In 0.376 0.301 0.342
In 0.575 0.635 0.668
Ag 0.999 0.146 0.179
Ag 0.742 0.450 0.491
Au 0.806 0.931 0.935
Au 0.666 0.087 0.087
I 0.121 0.454 0.218
I 0.495 0.333 0.630
I 0.817 0.526 0.796
I 0.445 0.615 0.375
I 0.795 0.998 0.313
I 0.433 0.155 0.871
I 0.161 0.929 0.710
I 0.459 0.851 0.146
I 0.169 0.140 0.468
I 0.844 0.346 0.034
I 0.829 0.755 0.544
I 0.205 0.681 0.977
Li has 4 I at 2.76–2.81 Å; In has 4 I at 2.74–2.75 Å; Ag has 4 I at 2.78–2.94 Å; Au has 2 I at 2.57–2.58 Å.
By those neighbours, the Li polyhedra share edges with one another and form isolated groups; no two In share an anion; no two Ag share an anion; no two Au share an anion. All the bonds between cations and anions together form sheets.

A calculation below may use another cell or other axes, or relax the structure again.

## Thermal expansion and heat capacity of polymorph S109

The phonons here are calculated in the learned interatomic potential that was used for the structure search.

A harmonic crystal doesn't expand. A real one does because its frequencies change with strain, so that straining it can lower the phonons' free energy at the cost of some elastic energy. Two routes are taken. The first expands to first order about the static structure, which gives every direction. The second finds the least of the free energy over several volumes, which also gives the bulk modulus against temperature, but it keeps the static shape of the cell at each volume. Neither includes the change of frequency that the phonons' own amplitudes bring.

### Polymorph S109

The structure (P1, 20 atoms) was taken from DFT and relaxed again in the learned potential, since phonons need a structure at rest in the forces that are used. Its volume went from 37.780 to 36.792 Å³ per atom, a change of −2.6%, and the furthest that an atom moved within the cell was 0.131 Å. The conventional cell is then a = 6.250, b = 7.439 and c = 17.759 Å, with α = 78.5°, β = 80.5° and γ = 66.0°.

The force constants come from moving each of the 20 atoms of the primitive cell by ±0.02 Å along three axes, in a supercell of 160 atoms whose shortest repeat is 18.3 Å. On a mesh of 14×12×4 wave vectors, which avoids Γ, the frequencies reach 10.13 THz and average 2.97 THz. The lowest is 0.05 THz, so none is imaginary.

The mesh's modes are spread as follows, per atom of the crystal. Each mode is divided among the elements by their shares of its kinetic energy.

| Frequency (THz) | All | Li | Ag | In | I | Au |
| --- | --- | --- | --- | --- | --- | --- |
| 0.00 to 0.34 | 0.0302 | 0.0002 | 0.0026 | 0.0025 | 0.0192 | 0.0057 |
| 0.34 to 0.68 | 0.2411 | 0.0012 | 0.0343 | 0.0179 | 0.1499 | 0.0378 |
| 0.68 to 1.01 | 0.4606 | 0.0027 | 0.0556 | 0.0297 | 0.3025 | 0.0700 |
| 1.01 to 1.35 | 0.3973 | 0.0021 | 0.0431 | 0.0219 | 0.2392 | 0.0910 |
| 1.35 to 1.69 | 0.2948 | 0.0028 | 0.0192 | 0.0243 | 0.2144 | 0.0340 |
| 1.69 to 2.03 | 0.1720 | 0.0010 | 0.0096 | 0.0251 | 0.1308 | 0.0054 |
| 2.03 to 2.36 | 0.0540 | 0.0001 | 0.0016 | 0.0031 | 0.0489 | 0.0003 |
| 2.36 to 2.70 | 0.1000 | 0.0002 | 0.0171 | 0.0007 | 0.0809 | 0.0011 |
| 2.70 to 3.04 | 0.2000 | 0.0004 | 0.0455 | 0.0023 | 0.1510 | 0.0008 |
| 3.04 to 3.38 | 0.0379 | 0.0000 | 0.0135 | 0.0003 | 0.0242 | 0.0000 |
| 3.38 to 3.71 | 0.0121 | 0.0000 | 0.0039 | 0.0001 | 0.0080 | 0.0000 |
| 3.71 to 4.05 | 0.1000 | 0.0001 | 0.0474 | 0.0004 | 0.0520 | 0.0001 |
| 4.05 to 4.39 | 0.1000 | 0.0000 | 0.0047 | 0.0001 | 0.0952 | 0.0000 |
| 4.39 to 4.73 | 0.1000 | 0.0003 | 0.0005 | 0.0001 | 0.0990 | 0.0001 |
| 5.07 to 5.40 | 0.0685 | 0.0041 | 0.0001 | 0.0352 | 0.0291 | 0.0000 |
| 5.40 to 5.74 | 0.1315 | 0.0004 | 0.0006 | 0.0724 | 0.0581 | 0.0000 |
| 5.74 to 6.08 | 0.1000 | 0.0008 | 0.0004 | 0.0602 | 0.0383 | 0.0003 |
| 6.08 to 6.42 | 0.1000 | 0.0026 | 0.0001 | 0.0004 | 0.0450 | 0.0519 |
| 6.42 to 6.75 | 0.0202 | 0.0176 | 0.0000 | 0.0002 | 0.0018 | 0.0007 |
| 6.75 to 7.09 | 0.0298 | 0.0273 | 0.0000 | 0.0004 | 0.0018 | 0.0001 |
| 7.09 to 7.43 | 0.0250 | 0.0221 | 0.0000 | 0.0009 | 0.0019 | 0.0001 |
| 7.43 to 7.77 | 0.0250 | 0.0222 | 0.0000 | 0.0010 | 0.0018 | 0.0000 |
| 7.77 to 8.10 | 0.0119 | 0.0113 | 0.0000 | 0.0001 | 0.0005 | 0.0000 |
| 8.10 to 8.44 | 0.0381 | 0.0362 | 0.0000 | 0.0002 | 0.0016 | 0.0000 |
| 8.44 to 8.78 | 0.0500 | 0.0477 | 0.0000 | 0.0002 | 0.0019 | 0.0001 |
| 8.78 to 9.12 | 0.0438 | 0.0418 | 0.0000 | 0.0001 | 0.0017 | 0.0001 |
| 9.12 to 9.45 | 0.0063 | 0.0060 | 0.0000 | 0.0000 | 0.0002 | 0.0000 |
| 9.79 to 10.13 | 0.0500 | 0.0487 | 0.0000 | 0.0003 | 0.0010 | 0.0000 |

#### Heat capacity and entropy

With x = hν/kT, a mode adds k·x²eˣ/(eˣ − 1)² to the heat capacity, k[x/(eˣ − 1) − ln(1 − e⁻ˣ)] to the entropy, and hν/2 + kT ln(1 − e⁻ˣ) to the free energy. These are averaged over the mesh, and given per atom. The mean square frequency is 14.98 THz², which corresponds to a Debye temperature of (h/k)·√(5⟨ν²⟩/3) = 240 K.

| T (K) | Free energy (meV) | Energy (meV) | Entropy (k) | Cv (k) | Cv (J/(g K)) |
| --- | --- | --- | --- | --- | --- |
| 0 | 18.45 | 18.45 | 0.0000 | 0.0000 | 0.0000 |
| 30 | 17.37 | 20.14 | 1.0699 | 1.3427 | 0.0940 |
| 40 | 16.27 | 21.42 | 1.4949 | 1.6118 | 0.1128 |
| 50 | 14.81 | 22.90 | 1.8779 | 1.8212 | 0.1275 |
| 75 | 9.85 | 27.26 | 2.6930 | 2.1956 | 0.1537 |
| 100 | 3.31 | 32.26 | 3.3597 | 2.4335 | 0.1703 |
| 125 | −4.55 | 37.68 | 3.9205 | 2.5875 | 0.1811 |
| 150 | −13.52 | 43.38 | 4.4019 | 2.6897 | 0.1882 |
| 200 | −34.27 | 55.25 | 5.1940 | 2.8093 | 0.1966 |
| 250 | −58.06 | 67.51 | 5.8284 | 2.8723 | 0.2010 |
| 300 | −84.34 | 79.97 | 6.3555 | 2.9089 | 0.2036 |
| 350 | −112.71 | 92.55 | 6.8058 | 2.9318 | 0.2052 |
| 400 | −142.90 | 105.22 | 7.1984 | 2.9471 | 0.2063 |
| 450 | −174.68 | 117.94 | 7.5461 | 2.9578 | 0.2070 |
| 500 | −207.88 | 130.70 | 7.8582 | 2.9655 | 0.2075 |
| 600 | −278.00 | 156.31 | 8.3998 | 2.9757 | 0.2083 |
| 700 | −352.41 | 181.98 | 8.8590 | 2.9818 | 0.2087 |
| 800 | −430.51 | 207.69 | 9.2575 | 2.9859 | 0.2090 |
| 900 | −511.83 | 233.43 | 9.6093 | 2.9887 | 0.2092 |
| 1000 | −596.02 | 259.20 | 9.9243 | 2.9907 | 0.2093 |

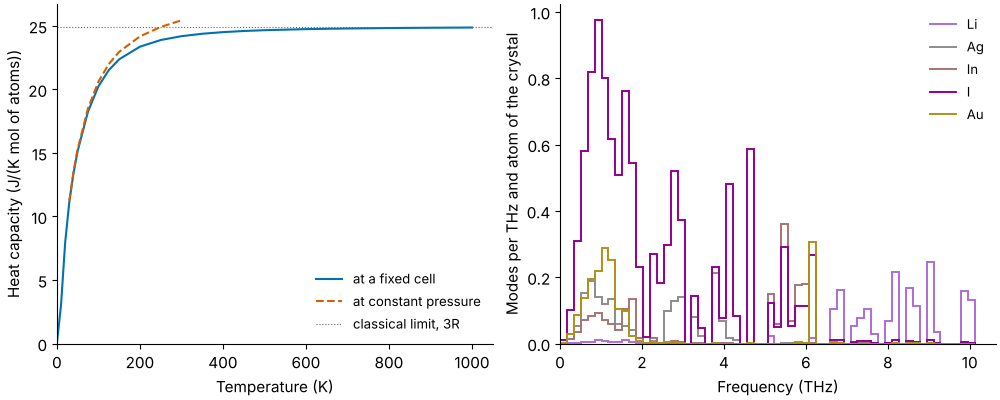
The lattice's heat capacity in S109 (left), and the density of the phonons from which it comes, divided among the elements by their shares of each mode's kinetic energy (right). The curve at constant pressure ends before the strain from warming passes 1.7% in the mean or 3% in one direction.

#### Stiffness

The cell was strained by ±0.6% in each of the six Voigt directions, with shears as engineering strains, and its atoms were relaxed each time. x, y and z are the Cartesian axes in which the conventional cell's unit vectors are a = (1.000, 0.000, 0.000), b = (0.407, 0.914, 0.000), c = (0.165, 0.145, 0.976). Stresses are in GPa, and positive in tension.

| Strain | xx | yy | zz | yz | xz | xy | Energy (meV/atom) | Largest shift (Å) |
| --- | --- | --- | --- | --- | --- | --- | --- | --- |
| +xx | 0.081 | 0.052 | 0.056 | −0.009 | −0.002 | −0.002 | 0.056 | 0.019 |
| −xx | −0.086 | −0.057 | −0.059 | 0.010 | 0.001 | 0.002 | 0.059 | 0.018 |
| +yy | 0.052 | 0.081 | 0.041 | 0.007 | −0.001 | −0.001 | 0.057 | 0.023 |
| −yy | −0.056 | −0.087 | −0.043 | −0.009 | 0.001 | 0.001 | 0.059 | 0.023 |
| +zz | 0.056 | 0.041 | 0.115 | 0.001 | 0.000 | −0.001 | 0.080 | 0.015 |
| −zz | −0.060 | −0.044 | −0.122 | 0.000 | 0.000 | 0.001 | 0.083 | 0.015 |
| +yz | −0.010 | 0.007 | 0.001 | 0.025 | 0.000 | −0.001 | 0.017 | 0.012 |
| −yz | 0.009 | −0.008 | −0.001 | −0.025 | 0.000 | 0.001 | 0.017 | 0.011 |
| +xz | −0.002 | −0.002 | 0.000 | 0.000 | 0.032 | −0.016 | 0.022 | 0.014 |
| −xz | 0.001 | 0.000 | 0.000 | 0.000 | −0.032 | 0.016 | 0.022 | 0.014 |
| +xy | −0.003 | −0.002 | −0.001 | −0.001 | −0.016 | 0.051 | 0.035 | 0.013 |
| −xy | 0.001 | 0.000 | 0.000 | 0.001 | 0.016 | −0.051 | 0.035 | 0.013 |

Each column of the stiffness is the difference between two such stresses over 0.012. So C₁₁ = (0.081 − (−0.086))/0.012 = 13.9 GPa. Making the matrix symmetric and giving it the relaxed structure's symmetry changes no entry by more than 0.1 GPa.

| C (GPa) | xx | yy | zz | yz | xz | xy |
| --- | --- | --- | --- | --- | --- | --- |
| xx | 13.9 | 9.0 | 9.7 | −1.6 | −0.2 | −0.3 |
| yy | 9.0 | 14.0 | 7.0 | 1.3 | −0.1 | −0.2 |
| zz | 9.7 | 7.0 | 19.7 | 0.1 | 0.0 | −0.2 |
| yz | −1.6 | 1.3 | 0.1 | 4.2 | 0.0 | −0.2 |
| xz | −0.2 | −0.1 | 0.0 | 0.0 | 5.4 | −2.6 |
| xy | −0.3 | −0.2 | −0.2 | −0.2 | −2.6 | 8.5 |

Its least eigenvalue is 2.3 GPa, so it resists every strain. Its inverse is the compliance S, and one over the sum of S's upper left nine entries is the static bulk modulus under even pressure, 10.8 GPa.

#### Grüneisen parameters

The force constants were calculated again in each of the twelve strained cells. A mode with eigenvector e and angular frequency ω then has γᵢ = −⟨e|∂D/∂εᵢ|e⟩/(2ω²) = −∂ln ω/∂εᵢ, where D is the dynamical matrix, and its volume parameter is the mean of γ along x, y and z. The optical modes at Γ are these. Modes within 0.005 THz share their mean. No separate long-range electric term is added to the phonons, so the splitting of longitudinal from transverse optical modes is missing at Γ and rough near it.

| Mode | THz | Mostly | γ xx | γ yy | γ zz | γ volume |
| --- | --- | --- | --- | --- | --- | --- |
| 4 | 0.45 | I 64% | 3.88 | 3.89 | 0.66 | 2.81 |
| 5 | 0.50 | I 61% | 6.56 | 6.34 | 0.78 | 4.56 |
| 6 | 0.51 | I 65% | 1.86 | 1.93 | 1.56 | 1.78 |
| 7 | 0.61 | I 74% | 2.48 | 3.34 | 1.99 | 2.60 |
| 8 | 0.73 | I 54% | 2.63 | 3.98 | 0.42 | 2.34 |
| 9 | 0.77 | I 52% | 2.14 | 1.66 | 1.06 | 1.62 |
| 10 | 0.83 | I 70% | 2.11 | 1.65 | 2.89 | 2.21 |
| 11 | 0.87 | I 56% | 1.58 | 2.59 | 1.48 | 1.88 |
| 12 | 0.90 | I 61% | 1.57 | 1.68 | 2.29 | 1.85 |
| 13 | 0.91 | I 72% | 1.18 | 2.46 | 1.91 | 1.85 |
| 14 | 1.02 | I 65% | 1.49 | 2.34 | 0.69 | 1.51 |
| 15 | 1.06 | I 56% | 1.15 | 1.21 | 2.53 | 1.63 |
| 16 | 1.12 | I 72% | 1.59 | 2.42 | 1.46 | 1.82 |
| 17 | 1.15 | I 68% | 1.39 | 2.02 | 1.59 | 1.67 |
| 18 | 1.20 | I 88% | 4.11 | 2.45 | 1.95 | 2.84 |
| 19 | 1.22 | I 46% | 2.57 | 2.35 | 1.65 | 2.19 |
| 20 | 1.28 | Au 45% | 0.62 | 1.05 | 2.06 | 1.25 |
| 21 | 1.31 | I 64% | 0.69 | 0.30 | 0.33 | 0.44 |
| 22 | 1.34 | I 57% | 0.67 | 0.80 | 1.64 | 1.04 |
| 23 | 1.39 | I 66% | 1.01 | 0.47 | 0.40 | 0.63 |
| 24 | 1.45 | I 81% | 1.15 | 0.87 | 0.72 | 0.92 |
| 25 | 1.52 | I 70% | 0.77 | 0.67 | 0.60 | 0.68 |
| 26 | 1.57 | I 81% | 1.46 | 1.04 | 0.57 | 1.02 |
| 27 | 1.60 | I 67% | 1.53 | 1.40 | 0.40 | 1.11 |
| 28 | 1.62 | I 77% | 0.99 | 0.69 | 0.68 | 0.79 |
| 29 | 1.67 | I 65% | 0.34 | 0.64 | 0.43 | 0.47 |
| 30 | 1.68 | I 69% | 0.31 | 0.63 | 0.14 | 0.36 |
| 31 | 1.75 | I 73% | 1.26 | 0.99 | 0.59 | 0.95 |
| 32 | 1.97 | I 87% | 0.53 | 0.77 | 0.73 | 0.67 |
| 33 | 2.26 | I 93% | 0.60 | 0.57 | 0.72 | 0.63 |
| 34 | 2.42 | I 97% | 0.65 | 0.89 | 1.05 | 0.86 |
| 35 | 2.59 | I 66% | 1.24 | 0.93 | 1.45 | 1.21 |
| 36 | 2.79 | I 91% | 0.23 | 0.21 | 1.64 | 0.69 |
| 37 | 2.83 | I 68% | 0.14 | 0.63 | 1.44 | 0.74 |
| 38 | 2.89 | I 85% | 0.71 | 0.56 | 0.93 | 0.73 |
| 39 | 3.00 | I 63% | 0.88 | 0.13 | 1.30 | 0.77 |
| 40 | 3.37 | I 62% | 1.34 | 0.74 | 0.63 | 0.90 |
| 41 | 3.75 | Ag 52% | 1.05 | 1.37 | 1.22 | 1.21 |
| 42 | 3.93 | I 51% | 0.66 | 1.05 | 1.76 | 1.16 |
| 43 | 4.12 | I 99% | 0.23 | 0.22 | 0.27 | 0.24 |
| 44 | 4.15 | I 97% | 0.35 | 0.40 | 0.34 | 0.36 |
| 45 | 4.60 | I 99% | 0.49 | 0.22 | 0.19 | 0.30 |
| 46 | 4.67 | I 99% | 0.54 | 0.22 | 0.25 | 0.34 |
| 47 | 5.15 | In 51% | 0.20 | 0.20 | 0.35 | 0.25 |
| 48 | 5.34 | In 53% | −0.09 | 0.39 | 0.31 | 0.21 |
| 49 | 5.49 | In 55% | 0.21 | 0.29 | 0.43 | 0.31 |
| 50 | 5.51 | In 55% | 0.34 | 0.28 | 0.09 | 0.24 |
| 51 | 5.85 | In 60% | 0.27 | 0.12 | 0.29 | 0.23 |
| 52 | 5.97 | In 61% | 0.29 | 0.23 | 0.11 | 0.21 |
| 53 | 6.13 | Au 48% | 0.21 | 0.24 | 0.20 | 0.22 |
| 54 | 6.18 | Au 52% | 0.39 | 0.21 | 0.22 | 0.28 |
| 55 | 6.68 | Li 84% | −0.34 | 1.05 | 0.81 | 0.51 |
| 56 | 7.18 | Li 88% | −0.14 | 0.94 | 1.21 | 0.67 |
| 57 | 8.07 | Li 95% | 1.00 | 0.92 | 1.50 | 1.14 |
| 58 | 8.49 | Li 95% | 0.57 | 0.40 | 1.05 | 0.67 |
| 59 | 9.16 | Li 96% | 0.36 | 0.96 | 0.86 | 0.73 |
| 60 | 10.01 | Li 98% | 0.55 | 0.73 | 1.22 | 0.84 |

Over the whole mesh, with the branches numbered by frequency at each wave vector:

| Branch | Range (THz) | Mean γ | Its standard deviation | Heat capacity at 300 K (k) | Mostly |
| --- | --- | --- | --- | --- | --- |
| 1 | 0.05 to 0.52 | 3.65 | 2.74 | 0.988 | I 64% |
| 2 | 0.09 to 0.58 | 2.99 | 1.28 | 0.997 | I 64% |
| 3 | 0.15 to 0.61 | 2.57 | 1.04 | 0.999 | I 62% |
| 4 | 0.35 to 0.66 | 2.38 | 0.86 | 0.999 | I 61% |
| 5 | 0.42 to 0.70 | 2.24 | 0.73 | 0.999 | I 60% |
| 6 | 0.53 to 0.73 | 2.02 | 0.59 | 0.999 | I 60% |
| 7 | 0.61 to 0.76 | 2.12 | 0.57 | 0.999 | I 64% |
| 8 | 0.66 to 0.80 | 1.96 | 0.42 | 0.999 | I 63% |
| 9 | 0.71 to 0.84 | 1.94 | 0.38 | 0.999 | I 65% |
| 10 | 0.78 to 0.87 | 1.93 | 0.40 | 0.999 | I 65% |
| 11 | 0.83 to 0.92 | 1.81 | 0.32 | 0.998 | I 68% |
| 12 | 0.86 to 0.96 | 1.77 | 0.32 | 0.998 | I 67% |
| 13 | 0.90 to 0.98 | 1.73 | 0.28 | 0.998 | I 70% |
| 14 | 0.93 to 1.02 | 1.72 | 0.31 | 0.998 | I 70% |
| 15 | 0.96 to 1.08 | 1.61 | 0.24 | 0.998 | I 64% |
| 16 | 1.01 to 1.13 | 1.62 | 0.24 | 0.998 | I 63% |
| 17 | 1.03 to 1.17 | 1.66 | 0.27 | 0.997 | I 63% |
| 18 | 1.07 to 1.20 | 1.76 | 0.32 | 0.997 | I 61% |
| 19 | 1.10 to 1.23 | 1.80 | 0.47 | 0.997 | I 62% |
| 20 | 1.13 to 1.27 | 1.35 | 0.27 | 0.997 | I 51% |
| 21 | 1.18 to 1.33 | 1.13 | 0.29 | 0.997 | I 55% |
| 22 | 1.20 to 1.36 | 1.15 | 0.41 | 0.996 | I 60% |
| 23 | 1.27 to 1.44 | 1.11 | 0.29 | 0.996 | I 69% |
| 24 | 1.31 to 1.49 | 1.26 | 0.28 | 0.996 | I 76% |
| 25 | 1.41 to 1.56 | 0.84 | 0.26 | 0.995 | I 69% |
| 26 | 1.46 to 1.58 | 0.82 | 0.19 | 0.995 | I 68% |
| 27 | 1.55 to 1.62 | 0.96 | 0.16 | 0.995 | I 72% |
| 28 | 1.60 to 1.70 | 0.97 | 0.17 | 0.994 | I 80% |
| 29 | 1.65 to 1.72 | 0.78 | 0.32 | 0.994 | I 77% |
| 30 | 1.68 to 1.79 | 0.55 | 0.19 | 0.994 | I 71% |
| 31 | 1.72 to 1.81 | 0.60 | 0.21 | 0.993 | I 71% |
| 32 | 1.93 to 2.05 | 0.70 | 0.08 | 0.992 | I 84% |
| 33 | 2.22 to 2.31 | 0.66 | 0.07 | 0.989 | I 91% |
| 34 | 2.41 to 2.58 | 0.84 | 0.06 | 0.987 | I 94% |
| 35 | 2.59 to 2.61 | 1.14 | 0.04 | 0.986 | I 68% |
| 36 | 2.77 to 2.80 | 0.68 | 0.02 | 0.984 | I 75% |
| 37 | 2.81 to 2.86 | 0.76 | 0.02 | 0.983 | I 82% |
| 38 | 2.85 to 2.90 | 0.71 | 0.03 | 0.982 | I 80% |
| 39 | 3.00 to 3.04 | 0.72 | 0.03 | 0.981 | I 65% |
| 40 | 3.32 to 3.39 | 0.89 | 0.01 | 0.976 | I 64% |
| 41 | 3.72 to 3.76 | 1.13 | 0.05 | 0.971 | I 52% |
| 42 | 3.79 to 3.94 | 1.17 | 0.03 | 0.969 | I 53% |
| 43 | 4.11 to 4.13 | 0.24 | 0.00 | 0.965 | I 99% |
| 44 | 4.15 to 4.24 | 0.48 | 0.06 | 0.963 | I 92% |
| 45 | 4.57 to 4.62 | 0.30 | 0.01 | 0.956 | I 99% |
| 46 | 4.64 to 4.68 | 0.30 | 0.03 | 0.955 | I 99% |
| 47 | 5.15 to 5.20 | 0.26 | 0.02 | 0.945 | In 50% |
| 48 | 5.35 to 5.46 | 0.22 | 0.03 | 0.940 | In 54% |
| 49 | 5.46 to 5.53 | 0.23 | 0.04 | 0.938 | In 55% |
| 50 | 5.51 to 5.64 | 0.31 | 0.03 | 0.936 | In 55% |
| 51 | 5.77 to 5.88 | 0.06 | 0.04 | 0.931 | In 60% |
| 52 | 5.94 to 6.01 | 0.36 | 0.04 | 0.928 | In 61% |
| 53 | 6.13 to 6.18 | 0.24 | 0.01 | 0.923 | Au 52% |
| 54 | 6.17 to 6.23 | 0.25 | 0.01 | 0.922 | Au 52% |
| 55 | 6.66 to 6.81 | 0.55 | 0.02 | 0.908 | Li 90% |
| 56 | 7.19 to 7.68 | 0.62 | 0.03 | 0.890 | Li 89% |
| 57 | 8.07 to 8.17 | 1.06 | 0.05 | 0.870 | Li 95% |
| 58 | 8.48 to 8.75 | 0.64 | 0.02 | 0.856 | Li 95% |
| 59 | 9.01 to 9.16 | 0.82 | 0.04 | 0.842 | Li 95% |
| 60 | 9.81 to 10.13 | 0.84 | 0.01 | 0.813 | Li 97% |

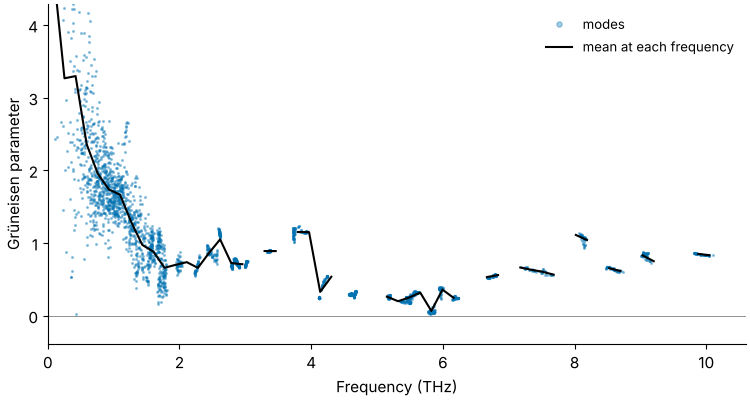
The volume Grüneisen parameters of 2,500 modes of S109 picked at random from the mesh, of which 16 lie outside the plot. A positive one softens as the crystal swells. Modes with a negative one hold 0.0% of the heat capacity at 300 K.

#### Expansion to first order

Warming at a fixed cell builds up a thermal pressure, positive in compression, whose slope with temperature is Σ c·γᵢ/V over the modes, where c is a mode's heat capacity. Letting the cell yield turns that into α = S·Σ c·γ/V. At 300 K, Cv = 2.9089 k per atom and V = 36.792 Å³ per atom, so Cv/V = 1.0916 MPa/K.

| Direction | γ, weighted by heat capacity | Thermal pressure's slope (MPa/K) | α (10⁻⁶/K) |
| --- | --- | --- | --- |
| xx | 1.175 | 1.283 | 65.67 |
| yy | 1.235 | 1.348 | 44.87 |
| zz | 1.038 | 1.133 | 9.26 |
| yz | 0.183 | 0.200 | 60.41 |
| xz | 0.180 | 0.196 | 62.23 |
| xy | 0.164 | 0.179 | 45.60 |

The first three add up to a volume coefficient of 119.8×10⁻⁶/K, and the shears are engineering strains. The tensor's principal values are −12.0, 31.5, 100.4×10⁻⁶/K. Zero-point motion alone swells the static cell by 0.54% in volume. The heat capacity at constant pressure adds T·V·α·C·α, which is 0.1500 k per atom at 300 K.

| T (K) | γ = αBV/Cv | α along a (10⁻⁶/K) | along b | along c | α volume | Volume over the static one (%) | Cp (J/(K mol of atoms)) |
| --- | --- | --- | --- | --- | --- | --- | --- |
| 30 | 1.722 | 61.94 | 46.69 | 15.63 | 80.63 | 0.669 | 11.233 |
| 40 | 1.601 | 65.50 | 51.11 | 18.16 | 89.99 | 0.754 | 13.511 |
| 50 | 1.512 | 67.31 | 53.80 | 20.09 | 96.08 | 0.847 | 15.293 |
| 75 | 1.372 | 68.63 | 57.81 | 23.53 | 105.07 | 1.100 | 18.512 |
| 100 | 1.297 | 68.32 | 60.22 | 25.86 | 110.10 | 1.370 | 20.600 |
| 125 | 1.255 | 67.72 | 61.82 | 27.48 | 113.25 | 1.649 | 21.992 |
| 150 | 1.229 | 67.17 | 62.89 | 28.61 | 115.33 | 1.935 | 22.953 |
| 200 | 1.202 | 66.40 | 64.18 | 30.00 | 117.76 | 2.518 | 24.168 |
| 250 | 1.188 | 65.94 | 64.86 | 30.76 | 119.05 | 3.111 | 24.911 |
| 300 | 1.181 | 65.66 | 65.27 | 31.21 | 119.80 | 3.708 | 25.433 |

Under 30 K the mesh is too coarse for the few modes that count. By 350 K the strain from warming has passed 1.7% in the mean or 3% in one direction, and a theory of first order gives no value.

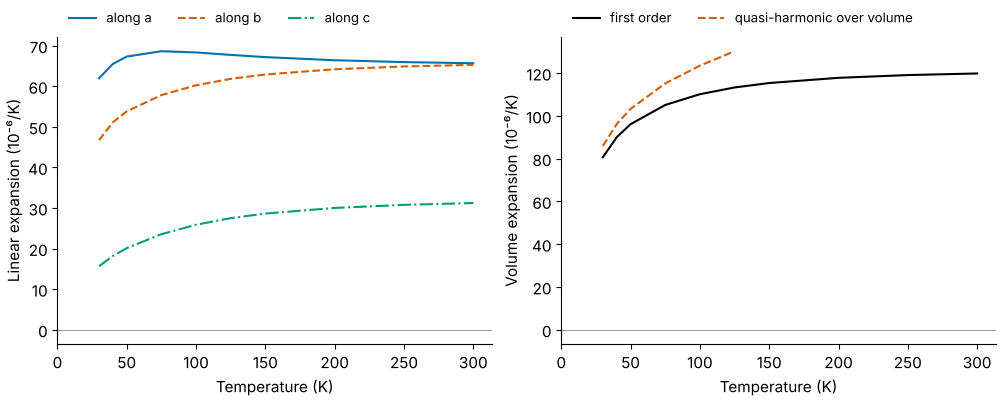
The coefficients of thermal expansion of S109, along the conventional cell's axes to first order (left) and of its volume (right). The first-order curves end before the strain from warming passes 1.7% in the mean or 3% in one direction. The quasi-harmonic curve ends where its least free energy leaves the volumes in the fit, or at 1,000 K.

#### The quasi-harmonic approximation over volume

At each of these volumes the cell's shape and the atoms were relaxed in the static potential, and the phonons were calculated again. Energies are in meV per atom, the static one being measured from the static minimum.

| Change (%) | Volume (Å³/atom) | Static energy | Static pressure (GPa) | Lowest mode (THz) | Mean (THz) | Phonons' free energy at 0 K | 300 K | 600 K | 900 K | In the fit |
| --- | --- | --- | --- | --- | --- | --- | --- | --- | --- | --- |
| −3.5 | 35.504 | 1.69 | 0.443 | 0.06 | 3.057 | 18.96 | −81.12 | −271.66 | −502.35 | yes |
| −2.0 | 36.056 | 0.53 | 0.236 | 0.06 | 3.020 | 18.74 | −82.47 | −274.32 | −506.32 | yes |
| −1.0 | 36.424 | 0.13 | 0.113 | 0.06 | 2.997 | 18.59 | −83.41 | −276.16 | −509.07 | yes |
| 0.0 | 36.792 | 0.00 | 0.000 | 0.05 | 2.975 | 18.45 | −84.34 | −278.00 | −511.83 | yes |
| 1.0 | 37.160 | 0.12 | −0.103 | 0.04 | 2.954 | 18.33 | −85.23 | −279.76 | −514.45 | yes |
| 2.0 | 37.528 | 0.46 | −0.194 | 0.03 | 2.935 | 18.21 | −86.13 | −281.53 | −517.09 | yes |
| 3.5 | 38.079 | 1.34 | −0.313 | 0.05i | 2.909 | 18.04 | −87.30 | −283.82 | −520.50 | no |
| 5.0 | 38.631 | 2.60 | −0.417 | 0.00 | 2.889 | 17.92 | −88.14 | −285.51 | −523.05 | no |
| 7.0 | 39.367 | 4.80 | −0.535 | 0.02 | 2.864 | 17.76 | −89.12 | −287.43 | −525.93 | no |
| 9.5 | 40.287 | 8.18 | −0.643 | 0.02i | 2.829 | 17.55 | −90.89 | −290.92 | −531.15 | no |

Modes that are imaginary or under 0.1 THz are left out of the sums, and take their entropy with them. So the fit uses the longest run of volumes round the static one in which a real lowest mode keeps a third of its frequency, the share that is left out changes by under 0.05%, the cell relaxed, and the results lie on smooth curves.

The static energy is fitted by a third-order Birch–Murnaghan curve, which gives the calculated pressures within 0.01 GPa, and the phonons' free energy by a parabola, which misses it at 300 K by at most 0.020 meV per atom. Their sum F is least at the equilibrium volume. There B = V·∂²F/∂V², α = (∂s/∂V)/B with s the entropy, and Cp = Cv + T·V·B·α².

| T (K) | Volume (Å³/atom) | B (GPa) | α volume (10⁻⁶/K) | The same to first order | Cp (J/(K mol of atoms)) |
| --- | --- | --- | --- | --- | --- |
| 0 | 36.9883 | 10.6 | 0.0 | 0.0 | 0.000 |
| 50 | 37.1122 | 10.2 | 103.2 | 96.1 | 15.311 |
| 75 | 37.2144 | 9.9 | 115.1 | 105.1 | 18.523 |
| 100 | 37.3257 | 9.6 | 123.5 | 110.1 | 20.610 |
| 125 | 37.4441 | 9.4 | 130.2 | 113.3 | 22.006 |

By 150 K the least free energy has left the volumes in the fit, and no value is given.

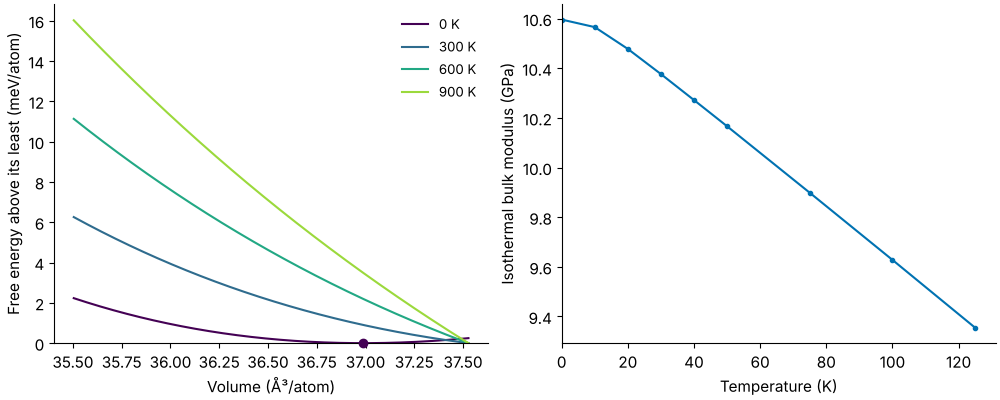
The fitted quasi-harmonic free energy of S109 against volume, each curve measured from its own lowest value, with a dot on each minimum that lies inside the range (left). The bulk modulus is the curvature at the minimum (right).

#### Error bars

The first-order calculation was repeated with a supercell of 100 atoms, a mesh of 10×8×4 and strains of ±1.0%. Its lowest mode is 0.14i THz. At 300 K the two runs give the following.

| Run | α along a (10⁻⁶/K) | along b | along c | α volume | γ = αBV/Cv | Static B (GPa) | Cp (J/(K mol of atoms)) | Entropy (J/(K mol of atoms)) |
| --- | --- | --- | --- | --- | --- | --- | --- | --- |
| Main | 65.66 | 65.27 | 31.21 | 119.80 | 1.18 | 10.76 | 25.43 | 52.84 |
| Repeated | 70.05 | 72.30 | 29.36 | 126.50 | 1.25 | 10.77 | 25.59 | 52.80 |

The route over volume ends at 125 K, so the two theories' difference there is carried to 300 K in proportion to the temperature.

| Value | Source | Arithmetic | Change |
| --- | --- | --- | --- |
| Volume expansion, first order (10⁻⁶/K) | supercell, mesh and strain | 126.50 − 119.80 | 6.70 |
| Volume expansion, first order (10⁻⁶/K) | the two theories | (130.21 − 113.25) × 300/125 | 40.70 |
| Grüneisen parameter, αBV/Cv | supercell, mesh and strain | 1.25 − 1.18 | 0.07 |
| Grüneisen parameter, αBV/Cv | the two theories | 40.70 × 0.0099, which is BV/Cv in 10⁶ K | 0.40 |
| Cp (J/(K mol of atoms)) | supercell, mesh and strain | 25.59 − 25.43 | 0.16 |
| Cp (J/(K mol of atoms)) | the expansion's bar | 2 × 41.25/143.88 × 1.25, which is Cp − Cv; 143.88 is the sum of the principal expansions without their signs | 0.72 |
| Vibrational entropy (J/(K mol of atoms)) | supercell, mesh and strain | 52.80 − 52.84 | −0.04 |
| Static bulk modulus (GPa) | supercell, mesh and strain | 10.77 − 10.76 | 0.01 |

A value's bar is the root of the sum of the squares of its changes, and at least one in the last place that is printed.

### The polymorph's values

| At 300 K | Value | Error bar | The bar covers |
| --- | --- | --- | --- |
| Volume expansion, first order (10⁻⁶/K) | 119.8 | ±41.2 | supercell, mesh and strain; the two theories |
| Grüneisen parameter, αBV/Cv | 1.18 | ±0.41 | supercell, mesh and strain; the two theories |
| Cp (J/(K mol of atoms)) | 25.43 | ±0.74 | supercell, mesh and strain; the expansion's bar |
| Vibrational entropy (J/(K mol of atoms)) | 52.84 | ±0.04 | supercell, mesh and strain |
| Static bulk modulus (GPa) | 10.8 | ±0.1 | supercell, mesh and strain |
| Cp (J/(g K)) | 0.214 | ±0.006 | supercell, mesh and strain; the expansion's bar |
| Debye temperature of the hot limit, from the mean square frequency (K) | 240 | not calculated | nothing |

The linear expansion of S109 at 300 K, to first order and in 10⁻⁶/K, is:

| Run | Along a | Along b | Along c | Least principal value | Middle | Greatest |
| --- | --- | --- | --- | --- | --- | --- |
| Main | 65.7 | 65.3 | 31.2 | −12.0 | 31.5 | 100.4 |
| Repeated with other settings | 70.1 | 72.3 | 29.4 | −17.9 | 36.2 | 108.3 |

As a test, six supercells were drawn from the harmonic phonons' own distribution of displacements, with zero-point motion. This is the rms force that the harmonic constants miss in them, as a share of the whole, at the first of 100, 300 and 600 K where it passes 40%. A large share need not shift an element's mean frequency much.

| T (K) | All atoms of S109 | Li | Ag | In | I | Au |
| --- | --- | --- | --- | --- | --- | --- |
| 300 | 42% | 46% | 59% | 31% | 39% | 46% |

No bar covers anharmonicity beyond the quasi-harmonic level or the functional's error. In S109 42% of the rms force at 300 K isn't harmonic, so its values at that temperature and above are rough. No separate long-range electric term is added to the phonons, so the splitting of longitudinal from transverse optical modes is missing at Γ and rough near it. Values above room temperature assume that the phase survives.

## Powder patterns and thermal motion of polymorph S109

DFT here is VASP in r²SCAN+rVV10.

The phonons here are calculated in the learned interatomic potential that was used for the structure search.

A powder pattern is how a laboratory would recognise the phase. The lines' places follow from the cell by Bragg's law, λ = 2d sin θ, and their strengths from the structure factor F = Σ f·exp(−2π² g·U·g)·exp(2πi g·r), summed over the atoms. Here g is the reciprocal vector of length 1/d, r an atom's place, U its tensor of mean square displacements, and f its scattering strength. For X-rays f starts at the atomic number and falls with sin θ/λ, and for neutrons it's a fixed length, which doesn't grow with the atomic number. Both come from standard tables for neutral, natural atoms. The wavelength is set to λ = 1.5406 Å (copper Kα₁) throughout.

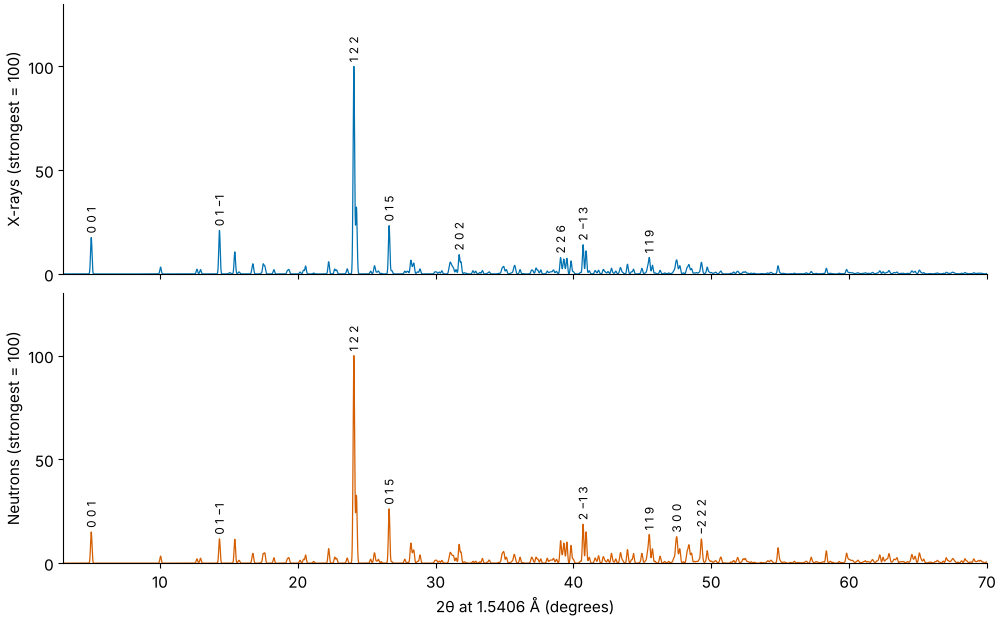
The calculated powder pattern of S109, for X-rays (top) and neutrons (bottom). Lines are given a full width of 0.12°, and some strong peaks are labelled, in the conventional cell of S109, by the reflection that adds the most at their top.

### Polymorph S109

DFT's static cell, in P1, has a = 6.200, b = 7.569 and c = 17.910 Å, with α = 79.7°, β = 80.8° and γ = 66.7°. The thermal strain comes from the learned potential's phonons in twelve strained cells. To first order it is the elastic compliance times Σ E·γ/V, where E is a mode's energy with its zero-point part, γ its Grüneisen tensor and V the volume. At 300 K that gives 1.92%, 2.02% and 1.01% along a, b and c. The cell then has a = 6.320, b = 7.719 and c = 18.088 Å, with α = 78.1°, β = 79.5° and γ = 65.9°, which is 3.7% larger in volume. The fractional coordinates are left as DFT's.

#### Thermal motion

An atom of mass m has U = Σ E·e·e*/(m·ω²), averaged over the mesh's wave vectors and summed over the branches, where E is a mode's energy with its zero-point part and e the atom's part of its eigenvector. These come from the learned potential's harmonic phonons, on a mesh of 14×12×4. A finite mesh misses a little of the longest waves' motion. At 300 K the distinct sites have the following, in Å², with B = 8π²U for the mean.

| Element and Wyckoff letter | x | y | z | Least U | Middle | Greatest | Mean U | B |
| --- | --- | --- | --- | --- | --- | --- | --- | --- |
| Li a | 0.3979 | 0.8229 | 0.8405 | 0.0357 | 0.0746 | 0.0952 | 0.0685 | 5.41 |
| Li a | 0.2488 | 0.0119 | 0.0100 | 0.0379 | 0.0511 | 0.0841 | 0.0577 | 4.56 |
| Ag a | 0.9986 | 0.1465 | 0.1790 | 0.0393 | 0.0617 | 0.0809 | 0.0606 | 4.79 |
| Ag a | 0.7416 | 0.4500 | 0.4907 | 0.0402 | 0.0490 | 0.0894 | 0.0596 | 4.70 |
| In a | 0.3762 | 0.3012 | 0.3419 | 0.0295 | 0.0336 | 0.0360 | 0.0330 | 2.61 |
| In a | 0.5752 | 0.6347 | 0.6683 | 0.0292 | 0.0439 | 0.0464 | 0.0398 | 3.14 |
| I a | 0.1210 | 0.4538 | 0.2184 | 0.0322 | 0.0456 | 0.0675 | 0.0484 | 3.82 |
| I a | 0.4950 | 0.3325 | 0.6296 | 0.0418 | 0.0430 | 0.0644 | 0.0497 | 3.93 |
| I a | 0.8166 | 0.5256 | 0.7957 | 0.0351 | 0.0573 | 0.0719 | 0.0548 | 4.32 |
| I a | 0.4446 | 0.6151 | 0.3747 | 0.0315 | 0.0370 | 0.0688 | 0.0458 | 3.61 |
| I a | 0.7953 | 0.9983 | 0.3126 | 0.0282 | 0.0394 | 0.0582 | 0.0419 | 3.31 |
| I a | 0.4328 | 0.1550 | 0.8708 | 0.0440 | 0.0506 | 0.0539 | 0.0495 | 3.91 |
| I a | 0.1606 | 0.9289 | 0.7095 | 0.0410 | 0.0528 | 0.0613 | 0.0517 | 4.08 |
| I a | 0.4592 | 0.8507 | 0.1460 | 0.0382 | 0.0414 | 0.0490 | 0.0428 | 3.38 |
| I a | 0.1694 | 0.1403 | 0.4677 | 0.0331 | 0.0379 | 0.0718 | 0.0476 | 3.76 |
| I a | 0.8440 | 0.3458 | 0.0342 | 0.0406 | 0.0437 | 0.0499 | 0.0447 | 3.53 |
| I a | 0.8290 | 0.7554 | 0.5442 | 0.0346 | 0.0457 | 0.0575 | 0.0459 | 3.63 |
| I a | 0.2054 | 0.6809 | 0.9772 | 0.0459 | 0.0487 | 0.0539 | 0.0495 | 3.91 |
| Au a | 0.8064 | 0.9306 | 0.9353 | 0.0442 | 0.0443 | 0.0534 | 0.0473 | 3.73 |
| Au a | 0.6663 | 0.0869 | 0.0871 | 0.0387 | 0.0465 | 0.0528 | 0.0460 | 3.63 |

| T (K) | Mean U of Li | Mean U of Ag | Mean U of In | Mean U of I | Mean U of Au |
| --- | --- | --- | --- | --- | --- |
| 0 | 0.0113 | 0.0037 | 0.0024 | 0.0030 | 0.0025 |
| 100 | 0.0251 | 0.0204 | 0.0124 | 0.0162 | 0.0157 |
| 200 | 0.0435 | 0.0402 | 0.0244 | 0.0319 | 0.0311 |
| 300 | 0.0631 | 0.0601 | 0.0364 | 0.0477 | 0.0466 |
| 400 | 0.0830 | 0.0801 | 0.0485 | 0.0635 | 0.0621 |
| 600 | 0.1234 | 0.1200 | 0.0727 | 0.0952 | 0.0932 |
| 900 | 0.1843 | 0.1800 | 0.1090 | 0.1428 | 0.1397 |

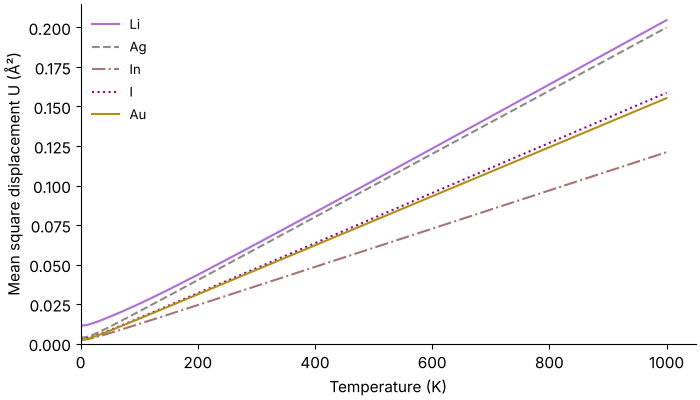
The harmonic mean square displacement along one direction in S109, averaged over directions and over each element's atoms. What remains at 0 K is zero-point motion.

#### The strongest X-ray line, worked through

For 1 2 2, d = 3.6957 Å, so 2θ = 24.06° and sin θ/λ = 0.1353 per Å. Each element's sum is over its atoms in the calculated cell of 20, and holds their phases and thermal factors.

| Element | f (electrons) | Sum, real part | Imaginary part |
| --- | --- | --- | --- |
| Li | 1.97 | −0.385 | −0.018 |
| Ag | 42.02 | −1.170 | −1.349 |
| In | 43.47 | −0.104 | 0.041 |
| I | 46.73 | −10.138 | 2.826 |
| Au | 72.57 | 0.016 | −0.139 |

Adding f times each sum gives |F| = 531.2 electrons. The line's strength is |F|² times the number of equivalent reflections, 2, times the Lorentz and polarisation factor (1 + cos²2θ)/(sin²θ·cos θ) = 43.2. Neutrons have the same form without the factor 1 + cos²2θ.

#### Lines

From 2θ = 3.1° to 70°, 346 distinct reflections reach 1% of the strongest for X-rays or for neutrons. These are the 150 strongest. Reflections that overlap are listed apart.

| h k l | d (Å) | 2θ (°) | Equivalents | X-ray F (electrons) | X-ray strength (strongest = 100) | Neutron F (fm) | Neutron strength (strongest = 100) |
| --- | --- | --- | --- | --- | --- | --- | --- |
| 0 0 1 | 17.5952 | 5.02 | 2 | 75.6 | 48.8 | 8.3 | 42.0 |
| 0 0 2 | 8.7976 | 10.05 | 2 | 65.8 | 9.2 | 7.9 | 9.5 |
| 0 1 0 | 6.9722 | 12.69 | 2 | 69.2 | 6.3 | 7.7 | 5.7 |
| 0 1 1 | 6.8335 | 12.94 | 2 | 67.8 | 5.8 | 8.5 | 6.7 |
| 0 1 −1 | 6.1795 | 14.32 | 2 | 238.0 | 58.5 | 20.8 | 32.8 |
| 1 1 1 | 5.7364 | 15.43 | 2 | 126.8 | 14.3 | 14.4 | 13.5 |
| 1 0 0 | 5.7360 | 15.44 | 2 | 131.7 | 15.4 | 16.9 | 18.7 |
| 1 1 2 | 5.3057 | 16.70 | 2 | 82.3 | 5.1 | 9.4 | 4.9 |
| 1 0 −1 | 5.2857 | 16.76 | 2 | 120.1 | 10.8 | 13.7 | 10.5 |
| 1 0 2 | 5.0652 | 17.49 | 2 | 136.7 | 12.8 | 15.4 | 12.0 |
| 1 1 −1 | 5.0316 | 17.61 | 2 | 121.0 | 9.9 | 16.1 | 13.0 |
| 0 1 3 | 4.8517 | 18.27 | 2 | 94.9 | 5.7 | 12.5 | 7.3 |
| 1 1 3 | 4.6068 | 19.25 | 2 | 85.4 | 4.1 | 11.2 | 5.3 |
| 1 0 −2 | 4.5810 | 19.36 | 2 | 99.8 | 5.5 | 12.8 | 6.9 |
| 0 0 4 | 4.3988 | 20.17 | 2 | 71.1 | 2.6 | 9.9 | 3.8 |
| 1 0 3 | 4.3454 | 20.42 | 2 | 100.5 | 5.0 | 11.8 | 5.2 |
| 1 1 −2 | 4.3135 | 20.57 | 2 | 146.4 | 10.5 | 17.1 | 10.9 |
| 0 1 4 | 3.9934 | 22.24 | 2 | 198.1 | 16.4 | 24.7 | 19.6 |
| 1 1 4 | 3.9171 | 22.68 | 2 | 126.3 | 6.4 | 16.2 | 8.0 |
| 1 0 −3 | 3.8934 | 22.82 | 2 | 115.6 | 5.3 | 14.5 | 6.4 |
| 1 2 1 | 3.7671 | 23.60 | 2 | 124.7 | 5.7 | 14.0 | 5.6 |
| 1 2 2 | 3.6957 | 24.06 | 2 | 531.2 | 100.0 | 60.3 | 100.0 |
| −1 1 1 | 3.6954 | 24.06 | 2 | 527.9 | 98.7 | 59.9 | 98.7 |
| 1 0 4 | 3.6911 | 24.09 | 2 | 485.8 | 83.4 | 55.0 | 83.0 |
| 1 −1 1 | 3.6845 | 24.14 | 2 | 193.7 | 13.2 | 25.0 | 17.1 |
| 1 2 0 | 3.6717 | 24.22 | 2 | 194.7 | 13.2 | 22.2 | 13.3 |
| 1 1 −3 | 3.6649 | 24.27 | 2 | 477.3 | 79.3 | 54.7 | 80.8 |
| 0 0 5 | 3.5190 | 25.29 | 2 | 104.0 | 3.5 | 14.4 | 5.2 |
| 1 2 3 | 3.4832 | 25.55 | 2 | 123.1 | 4.7 | 16.6 | 6.8 |
| −1 1 2 | 3.4773 | 25.60 | 2 | 140.3 | 6.1 | 17.1 | 7.1 |
| 1 2 −1 | 3.4432 | 25.85 | 2 | 112.6 | 3.9 | 14.4 | 4.9 |
| 0 1 5 | 3.3447 | 26.63 | 2 | 468.3 | 62.8 | 56.7 | 72.6 |
| 1 0 −4 | 3.3195 | 26.84 | 2 | 118.6 | 4.0 | 8.9 | 1.8 |
| 0 2 3 | 3.2102 | 27.77 | 2 | 120.0 | 3.8 | 16.0 | 5.3 |
| 1 −1 3 | 3.1632 | 28.19 | 2 | 171.9 | 7.5 | 22.6 | 10.3 |
| 2 1 1 | 3.1599 | 28.22 | 2 | 196.0 | 9.7 | 27.4 | 15.2 |
| 1 2 −2 | 3.1469 | 28.34 | 2 | 164.0 | 6.7 | 22.1 | 9.8 |
| 1 1 −4 | 3.1370 | 28.43 | 2 | 227.8 | 12.9 | 27.6 | 15.2 |
| 0 2 −2 | 3.0897 | 28.87 | 2 | 167.5 | 6.8 | 23.9 | 11.1 |
| 2 1 3 | 2.9809 | 29.95 | 2 | 107.7 | 2.6 | 13.3 | 3.2 |
| 0 0 6 | 2.9325 | 30.46 | 2 | 140.3 | 4.2 | 14.5 | 3.7 |
| 1 2 5 | 2.8841 | 30.98 | 2 | 150.4 | 4.7 | 14.9 | 3.8 |
| 1 1 6 | 2.8788 | 31.04 | 2 | 166.4 | 5.7 | 17.3 | 5.1 |
| 2 2 1 | 2.8751 | 31.08 | 2 | 136.5 | 3.8 | 15.3 | 4.0 |
| −1 1 4 | 2.8745 | 31.09 | 2 | 158.2 | 5.1 | 15.9 | 4.3 |
| 2 2 2 | 2.8682 | 31.16 | 2 | 118.5 | 2.9 | 15.0 | 3.8 |
| 1 0 −5 | 2.8631 | 31.21 | 2 | 165.7 | 5.6 | 16.8 | 4.7 |
| 0 1 6 | 2.8567 | 31.29 | 2 | 123.3 | 3.1 | 15.7 | 4.1 |
| 1 −1 4 | 2.8540 | 31.32 | 2 | 142.0 | 4.1 | 17.9 | 5.4 |
| 1 2 −3 | 2.8390 | 31.49 | 2 | 170.8 | 5.8 | 20.6 | 7.0 |
| 0 2 −3 | 2.8208 | 31.69 | 2 | 119.6 | 2.8 | 14.3 | 3.3 |
| 2 0 2 | 2.8192 | 31.71 | 2 | 339.4 | 22.7 | 36.6 | 21.7 |
| 2 2 0 | 2.8076 | 31.85 | 2 | 283.2 | 15.7 | 29.9 | 14.4 |
| 1 0 6 | 2.7352 | 32.71 | 2 | 153.3 | 4.3 | 12.7 | 2.5 |
| 1 1 −5 | 2.7192 | 32.91 | 2 | 142.8 | 3.7 | 13.1 | 2.6 |
| 0 2 5 | 2.6806 | 33.40 | 2 | 156.1 | 4.3 | 20.6 | 6.3 |
| 2 0 −2 | 2.6429 | 33.89 | 2 | 128.6 | 2.8 | 17.1 | 4.2 |
| 2 1 5 | 2.5753 | 34.81 | 2 | 145.2 | 3.4 | 20.2 | 5.6 |
| 1 −2 0 | 2.5719 | 34.86 | 2 | 142.8 | 3.3 | 18.7 | 4.8 |
| 1 3 2 | 2.5646 | 34.96 | 2 | 120.2 | 2.3 | 16.7 | 3.8 |
| 1 −1 5 | 2.5645 | 34.96 | 2 | 184.3 | 5.4 | 23.9 | 7.8 |
| 1 2 −4 | 2.5513 | 35.15 | 2 | 181.3 | 5.2 | 23.0 | 7.1 |
| 0 0 7 | 2.5136 | 35.69 | 2 | 154.3 | 3.6 | 21.5 | 6.0 |
| 1 3 3 | 2.5089 | 35.76 | 2 | 143.5 | 3.1 | 11.9 | 1.8 |
| −1 2 2 | 2.5087 | 35.76 | 2 | 196.3 | 5.8 | 19.3 | 4.8 |
| 2 2 5 | 2.4841 | 36.13 | 2 | 167.6 | 4.2 | 21.5 | 5.9 |
| 1 −2 2 | 2.4303 | 36.96 | 2 | 171.0 | 4.1 | 23.8 | 6.9 |
| 1 3 −1 | 2.4229 | 37.07 | 2 | 141.9 | 2.8 | 15.8 | 3.0 |
| 1 3 4 | 2.4102 | 37.28 | 2 | 175.2 | 4.3 | 18.8 | 4.3 |
| −1 2 3 | 2.4082 | 37.31 | 2 | 169.5 | 4.0 | 18.3 | 4.0 |
| 1 0 7 | 2.4009 | 37.43 | 2 | 186.0 | 4.8 | 20.7 | 5.1 |
| 1 1 −6 | 2.3882 | 37.63 | 2 | 199.5 | 5.4 | 22.1 | 5.8 |
| 2 1 6 | 2.3598 | 38.10 | 2 | 172.8 | 3.9 | 23.9 | 6.6 |
| 1 2 7 | 2.3322 | 38.57 | 2 | 148.4 | 2.8 | 16.9 | 3.2 |
| 2 2 6 | 2.3034 | 39.07 | 2 | 410.9 | 21.1 | 51.2 | 29.0 |
| 1 2 −5 | 2.2963 | 39.20 | 2 | 129.1 | 2.1 | 16.9 | 3.2 |
| 2 0 −4 | 2.2905 | 39.30 | 2 | 383.0 | 18.1 | 47.0 | 24.2 |
| 2 3 0 | 2.2869 | 39.37 | 2 | 165.9 | 3.4 | 20.3 | 4.5 |
| 0 3 3 | 2.2778 | 39.53 | 2 | 398.9 | 19.4 | 49.5 | 26.6 |
| 0 1 −7 | 2.2614 | 39.83 | 2 | 375.4 | 16.9 | 46.4 | 23.0 |
| 2 3 4 | 2.2536 | 39.97 | 2 | 142.7 | 2.4 | 20.0 | 4.3 |
| 2 −1 3 | 2.2148 | 40.71 | 2 | 575.4 | 37.7 | 70.3 | 50.9 |
| 2 3 −1 | 2.2036 | 40.92 | 2 | 521.7 | 30.7 | 64.0 | 41.8 |
| 0 3 4 | 2.1917 | 41.15 | 2 | 191.4 | 4.1 | 26.9 | 7.3 |
| 0 3 −2 | 2.1699 | 41.59 | 2 | 191.9 | 4.0 | 24.4 | 5.9 |
| 2 3 5 | 2.1593 | 41.80 | 2 | 133.6 | 1.9 | 18.7 | 3.5 |
| 1 3 −3 | 2.1575 | 41.84 | 2 | 115.3 | 1.4 | 18.2 | 3.3 |
| 2 1 7 | 2.1574 | 41.84 | 2 | 132.5 | 1.9 | 19.5 | 3.7 |
| 1 3 6 | 2.1413 | 42.17 | 2 | 215.0 | 4.9 | 26.0 | 6.6 |
| 2 2 7 | 2.1255 | 42.50 | 2 | 150.6 | 2.3 | 20.9 | 4.2 |
| 2 0 −5 | 2.1128 | 42.76 | 2 | 270.7 | 7.5 | 37.2 | 13.0 |
| 2 3 −2 | 2.0983 | 43.07 | 2 | 169.0 | 2.9 | 20.8 | 4.0 |
| 3 2 2 | 2.0820 | 43.43 | 2 | 180.6 | 3.2 | 23.1 | 4.9 |
| 3 1 1 | 2.0820 | 43.43 | 2 | 189.1 | 3.5 | 27.7 | 7.0 |
| 3 2 1 | 2.0749 | 43.58 | 2 | 131.6 | 1.7 | 19.1 | 3.3 |
| 0 3 −3 | 2.0598 | 43.92 | 2 | 357.5 | 12.3 | 43.5 | 17.0 |
| 3 1 3 | 2.0466 | 44.22 | 2 | 150.9 | 2.2 | 19.7 | 3.5 |
| −2 1 4 | 2.0407 | 44.35 | 2 | 176.6 | 2.9 | 25.5 | 5.7 |
| 3 2 0 | 2.0399 | 44.37 | 2 | 192.4 | 3.5 | 28.8 | 7.3 |
| 0 1 −8 | 2.0146 | 44.96 | 2 | 236.9 | 5.1 | 32.6 | 9.2 |
| 1 3 −4 | 2.0130 | 45.00 | 2 | 155.2 | 2.2 | 20.8 | 3.7 |
| 1 3 7 | 1.9970 | 45.38 | 2 | 280.2 | 7.0 | 37.8 | 12.2 |
| −1 2 6 | 1.9927 | 45.48 | 2 | 356.6 | 11.3 | 47.9 | 19.4 |
| 1 1 9 | 1.9907 | 45.53 | 2 | 374.2 | 12.4 | 50.5 | 21.6 |
| 1 0 −8 | 1.9824 | 45.73 | 2 | 335.9 | 9.9 | 45.0 | 17.0 |
| 2 1 −6 | 1.9601 | 46.28 | 2 | 199.7 | 3.4 | 28.5 | 6.7 |
| 3 3 2 | 1.9209 | 47.28 | 2 | 147.1 | 1.8 | 20.6 | 3.4 |
| 3 1 5 | 1.9151 | 47.43 | 2 | 349.4 | 9.9 | 47.9 | 18.1 |
| 3 3 3 | 1.9121 | 47.51 | 2 | 239.2 | 4.6 | 32.8 | 8.4 |
| 3 0 0 | 1.9120 | 47.52 | 2 | 276.9 | 6.2 | 38.2 | 11.5 |
| 0 2 −7 | 1.9105 | 47.56 | 2 | 165.5 | 2.2 | 23.1 | 4.2 |
| 1 1 −8 | 1.9073 | 47.64 | 2 | 159.9 | 2.0 | 20.2 | 3.2 |
| 3 2 −2 | 1.9041 | 47.72 | 2 | 324.0 | 8.4 | 44.1 | 15.2 |
| 1 −3 1 | 1.8848 | 48.25 | 2 | 274.8 | 5.9 | 37.9 | 11.0 |
| 1 4 0 | 1.8813 | 48.34 | 2 | 247.1 | 4.7 | 34.3 | 9.0 |
| 1 −2 6 | 1.8795 | 48.39 | 2 | 288.1 | 6.4 | 40.4 | 12.5 |
| 3 0 −1 | 1.8789 | 48.41 | 2 | 150.7 | 1.8 | 21.4 | 3.5 |
| 2 4 3 | 1.8760 | 48.48 | 2 | 165.8 | 2.1 | 25.1 | 4.8 |
| 1 3 −5 | 1.8726 | 48.58 | 2 | 286.7 | 6.3 | 39.3 | 11.7 |
| −1 2 7 | 1.8531 | 49.13 | 2 | 158.5 | 1.9 | 24.3 | 4.4 |
| 2 4 4 | 1.8479 | 49.27 | 2 | 275.8 | 5.6 | 40.0 | 11.8 |
| −2 2 2 | 1.8477 | 49.28 | 2 | 289.6 | 6.2 | 41.7 | 12.9 |
| 2 0 8 | 1.8455 | 49.34 | 2 | 284.9 | 6.0 | 41.1 | 12.5 |
| 2 2 −6 | 1.8325 | 49.72 | 2 | 273.0 | 5.4 | 39.5 | 11.4 |
| 3 3 5 | 1.8323 | 49.72 | 2 | 193.1 | 2.7 | 21.5 | 3.4 |
| 1 1 10 | 1.7985 | 50.72 | 2 | 162.8 | 1.8 | 25.2 | 4.5 |
| 0 4 2 | 1.7596 | 51.92 | 2 | 140.9 | 1.3 | 21.3 | 3.1 |
| 0 2 10 | 1.6723 | 54.85 | 2 | 425.0 | 10.5 | 56.9 | 20.1 |
| 4 2 2 | 1.5799 | 58.36 | 2 | 350.9 | 6.2 | 48.6 | 13.3 |
| 0 4 −4 | 1.5449 | 59.82 | 2 | 329.7 | 5.2 | 46.2 | 11.5 |
| 0 2 11 | 1.5419 | 59.94 | 2 | 156.4 | 1.2 | 24.8 | 3.3 |
| 3 4 8 | 1.4907 | 62.23 | 2 | 257.9 | 2.9 | 39.0 | 7.8 |
| 3 2 10 | 1.4898 | 62.27 | 2 | 170.6 | 1.3 | 25.6 | 3.4 |
| −3 1 5 | 1.4854 | 62.47 | 2 | 234.0 | 2.4 | 35.0 | 6.2 |
| 3 1 −7 | 1.4794 | 62.75 | 2 | 180.2 | 1.4 | 27.8 | 3.9 |
| 1 5 5 | 1.4766 | 62.89 | 2 | 234.6 | 2.4 | 35.2 | 6.2 |
| −1 4 4 | 1.4765 | 62.89 | 2 | 179.0 | 1.4 | 27.7 | 3.9 |
| 1 −1 11 | 1.4689 | 63.26 | 2 | 181.1 | 1.4 | 27.2 | 3.7 |
| 1 2 −10 | 1.4640 | 63.50 | 2 | 168.7 | 1.2 | 26.4 | 3.4 |
| 1 5 6 | 1.4432 | 64.52 | 2 | 168.8 | 1.2 | 26.9 | 3.5 |
| 3 −2 2 | 1.4422 | 64.57 | 2 | 218.3 | 1.9 | 33.6 | 5.5 |
| 3 −1 7 | 1.4414 | 64.61 | 2 | 167.4 | 1.1 | 25.7 | 3.2 |
| 2 2 12 | 1.4394 | 64.71 | 2 | 188.3 | 1.4 | 25.4 | 3.1 |
| 3 5 1 | 1.4376 | 64.80 | 2 | 214.2 | 1.8 | 32.8 | 5.2 |
| 3 4 −4 | 1.4321 | 65.08 | 2 | 165.8 | 1.1 | 25.6 | 3.1 |
| 4 3 7 | 1.4317 | 65.10 | 2 | 201.4 | 1.6 | 32.3 | 5.0 |
| 4 1 −3 | 1.4255 | 65.42 | 2 | 203.2 | 1.6 | 32.5 | 5.0 |
| 3 −2 4 | 1.3920 | 67.20 | 2 | 155.5 | 0.9 | 26.4 | 3.2 |
| 3 4 −5 | 1.3701 | 68.42 | 2 | 178.0 | 1.1 | 28.0 | 3.5 |
| 1 2 −11 | 1.3591 | 69.05 | 2 | 161.2 | 0.9 | 26.6 | 3.1 |

### Limits

As a test, six supercells were drawn from the harmonic phonons' own distribution of displacements, with zero-point motion. This is the rms force that the harmonic constants miss in them, as a share of the whole, at the first of 100, 300 and 600 K where it passes 40%. A large share need not shift an element's mean frequency much.

| T (K) | All atoms of S109 | Li | Ag | In | I | Au |
| --- | --- | --- | --- | --- | --- | --- |
| 300 | 42% | 46% | 59% | 31% | 39% | 46% |

Texture, absorption, anomalous scattering and diffuse scattering are left out. Neutrons are strongly absorbed by natural In, and that absorption is left out. In S109 42% of the rms force at 300 K isn't harmonic, so its values at that temperature and above are rough. No separate long-range electric term is added to the phonons, so the splitting of longitudinal from transverse optical modes is missing at Γ and rough near it.
